# Simulated properties of Na15TaVSbO15, polymorph F1 (part 2 of 2)

The nominal charges in Na15TaVSbO15 are Na +1, Ta +5, V +5, Sb +5 and O -2. A structure search gave the polymorphs and their orderings their names. “The learned potential” is the interatomic potential of that search. PET-MAD and PET-OMat are open learned potentials, and are named wherever they're used. These logs supplement a report on the compound, whose other calculations supply the inputs that aren't derived here.

F1-1, one ordering of polymorph F1, as relaxed in r²SCAN+rVV10 with no U, in fractional coordinates:
Cm; a 16.621, b 9.765, c 5.695, α 90.0, β 108.3, γ 90.0
Na 4b 0.286 0.308 0.255
Na 4b 0.790 0.674 0.741
Na 4b 0.961 0.835 0.098
Na 4b 0.963 0.691 0.594
Na 2a 0.475 0.500 0.656
Na 4b 0.131 0.325 0.453
Na 4b 0.133 0.155 0.913
Na 2a 0.137 0.500 0.952
Na 2a 0.774 0.500 0.182
Ta 2a 0.285 0.500 0.697
V 2a 0.950 0.500 0.164
Sb 2a 0.626 0.500 0.415
O 2a 0.551 0.500 0.063
O 4b 0.889 0.642 0.168
O 2a 0.704 0.500 0.766
O 2a 0.987 0.500 0.912
O 2a 0.216 0.500 0.370
O 4b 0.051 0.149 0.498
O 4b 0.698 0.649 0.332
O 2a 0.031 0.500 0.434
O 4b 0.230 0.637 0.847
O 4b 0.870 0.143 0.688
Na has 4 or 5 O at 2.24–2.55 Å; Ta has 5 O at 1.86–1.99 Å; V has 4 O at 1.70–1.73 Å; Sb has 6 O at 2.00–2.07 Å.
By those neighbours, the Na polyhedra share corners and edges with one another and form a three-dimensional network; no two Ta share an anion; no two V share an anion; no two Sb share an anion. All the bonds between cations and anions together form a three-dimensional network.

A calculation below may use another cell or other axes, or relax the structure again.

## Band edges against the vacuum of Na₁₅TaVSbO₁₅, polymorph F1

### Set-up

The slabs are cut from polymorph F1, in its state F1-1, as DFT relaxed it. The slabs are those of the surface energies, with the same indices.

A crystal's levels have no zero of their own, so a slab ties them to the vacuum. A thin slab's own levels are moved by its faces and by confinement, so the crystal's edges are carried into it instead, by the potential at the cores of the atoms in its middle. The ionisation energy runs from the valence top to the vacuum, and the electron affinity from the conduction bottom. Both depend on the face, through its dipole.

### The crystal

In r²SCAN+rVV10 on a 4×3×3 mesh, VASP printed the potential at each atom's core, and the levels at the k-points of the two edges:

```
 average (electrostatic) potential at core
       1-119.4647       2-121.7601       3-119.3724       4-121.7601       5-121.7580
       6-121.0650       7-119.4638       8-119.3796       9-119.4638      10-119.3796
      11-121.7679      12-119.9016      13-120.0482      14-119.9016      15-120.0482
      16 -50.3237      17 -49.6441      18 -50.3988      19 -51.0092      20 -49.1547
      21 -51.0092      22 -50.3988      23 -49.8140      24 -49.7502      25 -50.6308
      26 -49.7502      27 -49.8140      28 -49.6441      29 -50.3237      30 -49.9189
      31-105.5888      32 -88.9696      33 -97.6050

 k-point    10 :       0.5000    0.3333    0.3333
  band No.  band energies     occupation 
    116       1.7712      2.00000
    117       1.7880      2.00000
    118       1.8501      2.00000
    119       4.3929      0.00000
    120       4.4592      0.00000
    121       5.5651      0.00000

 k-point     1 :       0.0000    0.0000    0.0000
  band No.  band energies     occupation 
    116       1.7067      2.00000
    117       1.7876      2.00000
    118       1.7922      2.00000
    119       4.3267      0.00000
    120       4.4683      0.00000
    121       4.5247      0.00000
```

The highest filled level is 1.850 eV and the lowest empty one 4.327, on the crystal's own zero. The band structure of this state, which has more k-points and is given with its DFT results, found its top 0.000 eV above the mesh's, so at 1.850 eV, and a gap of 2.477.

### The (310) face

The slab has 66 atoms in 2 repeats of the crystal, and as cut is 8.8 Å thick. No thicker one was run in DFT.

This is VASP's electrostatic energy of an electron, averaged over planes, on the slab's own zero. Each pair is a height above the slab's middle in Å and the energy in eV.

```
−11.37 2.536; −10.87 2.536; −10.37 2.536; −9.87 2.536; −9.37 2.536; −8.87 2.536; −8.37 2.536; −7.87 2.536; −7.37 2.535; −6.87 2.533; −6.37 2.524; −5.87 2.493; −5.37 2.382; −4.87 1.882; −4.37 0.075; −3.87 −2.081; −3.37 −2.589; −2.87 −4.076; −2.37 −6.734; −1.87 −5.116; −1.37 −2.957; −0.87 −3.161; −0.37 −1.208; 0.13 −0.559; 0.63 −2.191; 1.13 −2.768; 1.63 −4.118; 2.13 −5.938; 2.63 −6.610; 3.13 −3.965; 3.63 −3.989; 4.13 −1.766; 4.63 0.551; 5.13 1.423; 5.63 1.619; 6.13 1.670; 6.63 1.685; 7.13 1.690; 7.63 1.691; 8.13 1.691; 8.63 1.691; 9.13 1.691; 9.63 1.690; 10.13 1.690; 10.63 1.690; 11.13 1.690
```

The vacuum level, read 1.5 Å from the cell's edge, is 2.536 eV below the slab and 1.690 above it. It changes by 0.000 eV over the next 0.7 Å inward.

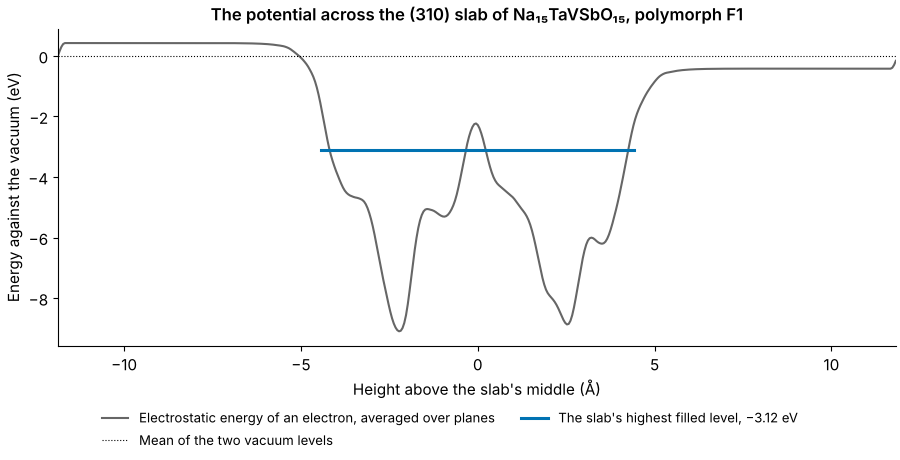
The potential across the (310) slab in r²SCAN+rVV10, with the slab's own highest filled level. The step at the cell's edge is the dipole correction.

VASP printed the potential at each atom's core, and the levels at the k-points of the slab's highest filled one and its lowest empty one:

```
 average (electrostatic) potential at core
       1-122.6639       2-122.1884       3-122.3962       4-124.8241       5-122.9658
       6-124.8279       7-122.5068       8-122.7299       9-124.9029      10-122.6317
      11-122.5411      12-123.9689      13-122.7160      14-124.8743      15-122.5564
      16-123.6472      17-122.6144      18-122.5135      19-124.9581      20-123.6621
      21-125.0033      22-122.6642      23-123.6271      24-124.9539      25-122.7685
      26-122.7439      27-124.7098      28-123.5595      29-124.9586      30-122.4333
      31 -53.8212      32 -55.6540      33 -53.7726      34 -52.8563      35 -54.7328
      36 -52.8367      37 -53.5248      38 -52.6908      39 -54.0778      40 -53.3197
      41 -52.9338      42 -53.6939      43 -52.6894      44 -52.5236      45 -53.7352
      46 -53.1397      47 -53.7968      48 -53.0028      49 -53.0034      50 -54.1481
      51 -52.6923      52 -53.9599      53 -53.0193      54 -54.9579      55 -54.5948
      56 -53.5893      57 -54.0644      58 -54.9218      59 -53.8103      60 -54.7784
      61-108.6889      62-108.8150      63 -92.0593      64 -92.2338      65-100.3477
      66-101.2247

 k-point     2 :       0.3333    0.0000    0.0000
  band No.  band energies     occupation 
    234      -1.1802      2.00000
    235      -1.1512      2.00000
    236      -1.0063      2.00000
    237       1.0884      0.00000
    238       1.2025      0.00000
    239       1.2577      0.00000

 k-point     1 :       0.0000    0.0000    0.0000
  band No.  band energies     occupation 
    234      -1.2088      2.00000
    235      -1.1616      2.00000
    236      -1.0340      2.00000
    237       0.5992      0.00000
    238       1.0394      0.00000
    239       1.0861      0.00000
```

The potential at each atom's core, in eV, is compared with that at the same site of the crystal. The atoms marked as inner give the shift between the two zeros, and the others show how far the face's influence reaches.

| Atom | Height (Å) | In the slab | In the crystal | Shift | Inner |
| --- | --- | --- | --- | --- | --- |
| Na 31 | −4.51 | −53.821 | −49.919 | −3.902 |  |
| O 1 | −4.03 | −122.664 | −120.048 | −2.616 |  |
| O 2 | −4.01 | −122.188 | −119.380 | −2.809 |  |
| Na 33 | −3.99 | −53.773 | −49.814 | −3.959 |  |
| Na 34 | −3.83 | −52.856 | −49.644 | −3.212 |  |
| Na 32 | −3.74 | −55.654 | −50.399 | −5.255 |  |
| O 3 | −3.48 | −122.396 | −119.372 | −3.024 |  |
| O 4 | −3.46 | −124.824 | −121.768 | −3.056 |  |
| Na 37 | −3.12 | −53.525 | −50.324 | −3.201 |  |
| Na 36 | −3.08 | −52.837 | −49.750 | −3.087 |  |
| Na 35 | −3.07 | −54.733 | −51.009 | −3.724 |  |
| O 7 | −2.76 | −122.507 | −119.380 | −3.127 |  |
| O 5 | −2.75 | −122.966 | −120.048 | −2.918 |  |
| Sb 63 | −2.42 | −92.059 | −88.970 | −3.090 |  |
| O 6 | −2.31 | −124.828 | −121.758 | −3.070 |  |
| Ta 65 | −2.30 | −100.348 | −97.605 | −2.743 |  |
| V 61 | −2.19 | −108.689 | −105.589 | −3.100 |  |
| O 8 | −2.13 | −122.730 | −119.902 | −2.828 |  |
| O 9 | −2.11 | −124.903 | −121.760 | −3.143 |  |
| O 10 | −2.04 | −122.632 | −119.464 | −3.168 |  |
| Na 38 | −1.74 | −52.691 | −49.750 | −2.941 | yes |
| Na 39 | −1.53 | −54.078 | −51.009 | −3.069 | yes |
| Na 40 | −1.38 | −53.320 | −50.324 | −2.996 | yes |
| O 11 | −1.32 | −122.541 | −119.465 | −3.076 | yes |
| O 12 | −1.30 | −123.969 | −121.065 | −2.904 | yes |
| Na 41 | −0.93 | −52.934 | −49.814 | −3.120 | yes |
| O 13 | −0.86 | −122.716 | −119.902 | −2.814 | yes |
| Na 42 | −0.83 | −53.694 | −50.399 | −3.295 | yes |
| Na 43 | −0.82 | −52.689 | −49.644 | −3.045 | yes |
| O 14 | −0.73 | −124.874 | −121.760 | −3.114 | yes |
| O 15 | −0.63 | −122.556 | −119.464 | −3.093 | yes |
| Na 44 | −0.27 | −52.524 | −49.155 | −3.369 | yes |
| Na 45 | −0.21 | −53.735 | −50.631 | −3.104 | yes |
| Na 46 | 0.21 | −53.140 | −49.919 | −3.221 | yes |
| O 16 | 0.53 | −123.647 | −120.048 | −3.599 | yes |
| O 17 | 0.57 | −122.614 | −119.380 | −3.235 | yes |
| Na 47 | 0.69 | −53.797 | −50.399 | −3.398 | yes |
| Na 48 | 0.69 | −53.003 | −49.814 | −3.189 | yes |
| Na 49 | 0.79 | −53.003 | −49.644 | −3.359 | yes |
| O 18 | 1.17 | −122.513 | −119.372 | −3.141 | yes |
| O 19 | 1.27 | −124.958 | −121.768 | −3.190 | yes |
| Na 50 | 1.33 | −54.148 | −51.009 | −3.139 | yes |
| Na 51 | 1.45 | −52.692 | −49.750 | −2.942 | yes |
| Na 52 | 1.47 | −53.960 | −50.324 | −3.636 | yes |
| O 21 | 1.83 | −125.003 | −121.758 | −3.245 |  |
| O 20 | 1.86 | −123.662 | −120.048 | −3.614 | yes |
| O 22 | 1.95 | −122.664 | −119.380 | −3.285 |  |
| Sb 64 | 2.27 | −92.234 | −88.970 | −3.264 |  |
| Ta 66 | 2.36 | −101.225 | −97.605 | −3.620 |  |
| V 62 | 2.40 | −108.815 | −105.589 | −3.226 |  |
| O 23 | 2.55 | −123.627 | −119.902 | −3.725 |  |
| O 24 | 2.65 | −124.954 | −121.760 | −3.194 |  |
| O 25 | 2.65 | −122.769 | −119.464 | −3.305 |  |
| Na 54 | 2.84 | −54.958 | −51.009 | −3.949 |  |
| Na 53 | 2.93 | −53.019 | −49.750 | −3.269 |  |
| Na 55 | 3.03 | −54.595 | −50.324 | −4.271 |  |
| O 26 | 3.29 | −122.744 | −119.465 | −3.279 |  |
| O 27 | 3.39 | −124.710 | −121.065 | −3.645 |  |
| O 28 | 3.56 | −123.559 | −119.902 | −3.658 |  |
| Na 58 | 3.60 | −54.922 | −49.644 | −5.278 |  |
| Na 56 | 3.68 | −53.589 | −49.814 | −3.775 |  |
| O 29 | 3.83 | −124.959 | −121.760 | −3.199 |  |
| O 30 | 3.93 | −122.433 | −119.464 | −2.969 |  |
| Na 57 | 3.95 | −54.064 | −50.399 | −3.666 |  |
| Na 60 | 4.29 | −54.778 | −50.631 | −4.148 |  |
| Na 59 | 4.32 | −53.810 | −49.155 | −4.656 |  |

The 25 inner atoms' mean shift is −3.184 eV, with a scatter of 0.172 about a slope that, if it went on, would drop 0.51 eV from the middle to a side.

No band edges are taken from this face, since its two sides differ, and its middle holds a field of about 0.1 V/Å, in a slab 9 Å thick. Its own highest filled level lies 3.54 and 2.70 eV under the vacuum below and above.

### The (001) face

The slab has 66 atoms in 2 repeats of the crystal, and as cut is 11.0 Å thick. No thicker one was run in DFT.

This is VASP's electrostatic energy of an electron, averaged over planes, on the slab's own zero. Each pair is a height above the slab's middle in Å and the energy in eV.

```
−12.47 1.497; −11.97 1.496; −11.47 1.496; −10.97 1.496; −10.47 1.496; −9.97 1.495; −9.47 1.493; −8.97 1.489; −8.47 1.479; −7.97 1.459; −7.47 1.417; −6.97 1.328; −6.47 1.132; −5.97 0.580; −5.47 −1.048; −4.97 −4.452; −4.47 −5.329; −3.97 −5.620; −3.47 −4.050; −2.97 −5.318; −2.47 −5.351; −1.97 −4.281; −1.47 −4.943; −0.97 −4.411; −0.47 −1.901; 0.03 −2.037; 0.53 −3.373; 1.03 −3.954; 1.53 −3.505; 2.03 −2.411; 2.53 −3.430; 3.03 −3.692; 3.53 −2.436; 4.03 −3.386; 4.53 −1.606; 5.03 0.463; 5.53 2.491; 6.03 3.518; 6.53 3.693; 7.03 3.726; 7.53 3.733; 8.03 3.734; 8.53 3.734; 9.03 3.734; 9.53 3.734; 10.03 3.734; 10.53 3.735; 11.03 3.735; 11.53 3.735; 12.03 3.735; 12.53 3.735
```

The vacuum level, read 1.5 Å from the cell's edge, is 1.496 eV below the slab and 3.735 above it. It changes by 0.000 eV over the next 0.7 Å inward.

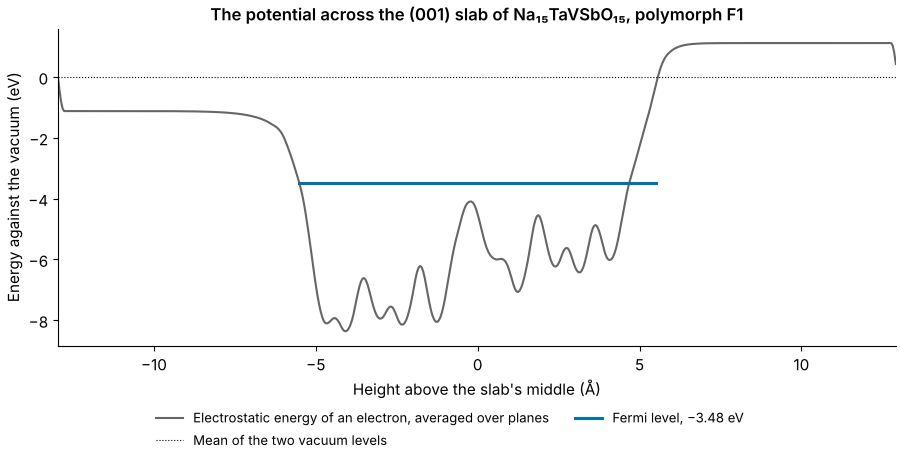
The potential across the (001) slab in r²SCAN+rVV10, with its Fermi level. The step at the cell's edge is the dipole correction.

At each point of the relaxation the driver returned the mean vacuum level and the held cores' mean potential, in eV.

| Point | Vacuum | Cores | Difference |
| --- | --- | --- | --- |
| 1 | 2.599 | −84.322 | 86.921 |
| 2 | 2.616 | −84.354 | 86.970 |

```
 E-fermi :  -0.8688     XC(G=0):  -4.6825     alpha+bet : -4.5521
```

The slab's Fermi level is −0.869 eV, so its work function is 2.37 and 4.60 eV below and above. The crystal has a gap and this slab has none, so the face's own states hold the Fermi level, and it gives no band edges.

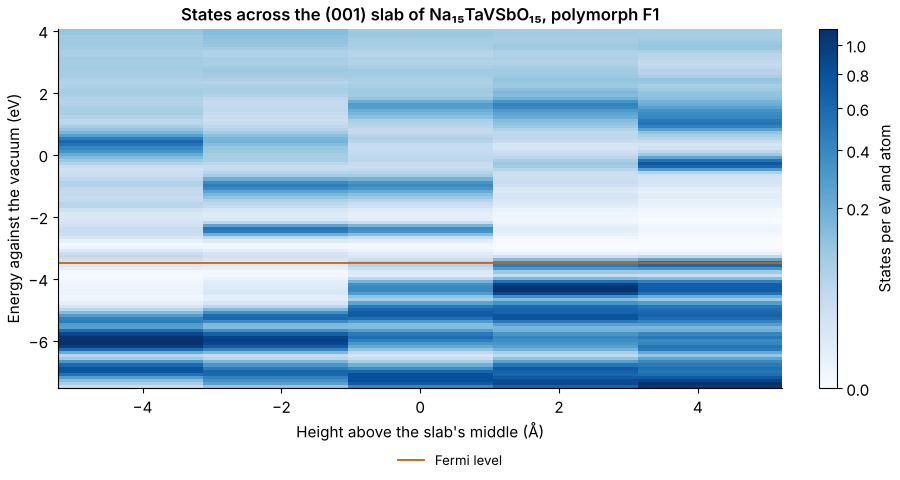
The density of states in slices across the (001) slab in r²SCAN+rVV10, counting only what lies within the atoms' spheres, with each atom shared between its two nearest slices. It comes from a 2×2×1 mesh with each level broadened by a Gaussian of 0.1 eV, so edges are blurred and a wide band can show false dips. The colour scale is stretched at its low end, so that faint states show.

### The (010) face

The slab has 66 atoms in 2 repeats of the crystal, and as cut is 8.6 Å thick. No thicker one was run in DFT.

This is VASP's electrostatic energy of an electron, averaged over planes, on the slab's own zero. Each pair is a height above the slab's middle in Å and the energy in eV.

```
−11.27 2.226; −10.77 2.226; −10.27 2.226; −9.77 2.227; −9.27 2.227; −8.77 2.228; −8.27 2.228; −7.77 2.228; −7.27 2.226; −6.77 2.221; −6.27 2.203; −5.77 2.146; −5.27 1.959; −4.77 0.939; −4.27 −1.697; −3.77 −5.056; −3.27 −1.563; −2.77 −6.289; −2.27 −6.852; −1.77 −1.976; −1.27 −3.358; −0.77 −3.816; −0.27 −0.091; 0.23 0.030; 0.73 −3.441; 1.23 −3.753; 1.73 −1.701; 2.23 −6.517; 2.73 −6.700; 3.23 −1.607; 3.73 −4.917; 4.23 −2.075; 4.73 0.804; 5.23 1.931; 5.73 2.138; 6.23 2.201; 6.73 2.220; 7.23 2.226; 7.73 2.228; 8.23 2.228; 8.73 2.228; 9.23 2.227; 9.73 2.227; 10.23 2.226; 10.73 2.226; 11.23 2.226
```

The vacuum level, read 1.5 Å from the cell's edge, is 2.226 eV. It changes by 0.001 eV over the next 0.7 Å inward.

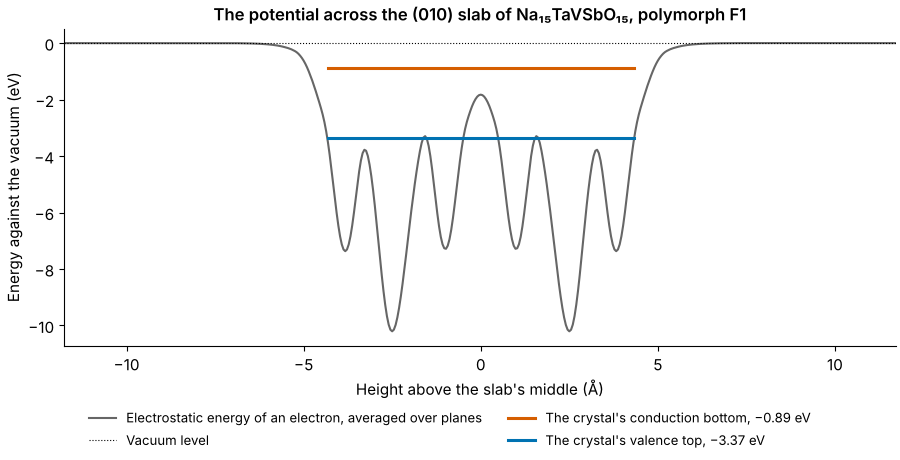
The potential across the (010) slab in r²SCAN+rVV10, with the crystal's band edges placed on it.

VASP printed the potential at each atom's core, and the levels at the k-points of the slab's highest filled one and its lowest empty one:

```
 average (electrostatic) potential at core
       1-121.9764       2-121.8905       3-122.8984       4-125.2216       5-122.9141
       6-122.1201       7-122.1837       8-125.3032       9-124.2744      10-125.2573
      11-122.8688      12-125.1656      13-122.9796      14-122.1211      15-122.2059
      16-122.2059      17-122.1211      18-122.9796      19-125.1656      20-122.8688
      21-122.1201      22-122.1837      23-125.3032      24-124.2744      25-125.2573
      26-122.9141      27-125.2216      28-122.8984      29-121.8905      30-121.9764
      31 -54.6263      32 -55.8938      33 -55.0862      34 -53.8890      35 -53.5222
      36 -52.7390      37 -51.8859      38 -53.4853      39 -52.8677      40 -52.4649
      41 -53.1509      42 -52.6907      43 -53.1266      44 -54.0826      45 -53.5443
      46 -53.5443      47 -54.0826      48 -53.1266      49 -52.6907      50 -53.1509
      51 -52.4649      52 -51.8859      53 -53.4853      54 -52.8677      55 -52.7390
      56 -53.5222      57 -53.8890      58 -55.0862      59 -55.8938      60 -54.6263
      61-109.0550      62-109.0550      63 -91.5844      64 -91.5844      65-100.5429
      66-100.5429

 k-point     1 :       0.0000    0.0000    0.0000
  band No.  band energies     occupation 
    234      -0.8420      2.00000
    235      -0.6241      2.00000
    236      -0.6209      2.00000
    237       0.6331      0.00000
    238       0.7102      0.00000
    239       0.9598      0.00000
```

The potential at each atom's core, in eV, is compared with that at the same site of the crystal. The atoms marked as inner give the shift between the two zeros, and the others show how far the face's influence reaches.

| Atom | Height (Å) | In the slab | In the crystal | Shift | Inner |
| --- | --- | --- | --- | --- | --- |
| Na 34 | −4.37 | −53.889 | −49.644 | −4.245 |  |
| Na 35 | −4.22 | −53.522 | −50.399 | −3.123 |  |
| Na 31 | −4.16 | −54.626 | −50.324 | −4.303 |  |
| Na 33 | −4.07 | −55.086 | −49.814 | −5.272 |  |
| Na 36 | −3.93 | −52.739 | −49.750 | −2.989 |  |
| O 2 | −3.88 | −121.891 | −119.464 | −2.427 |  |
| O 1 | −3.87 | −121.976 | −119.380 | −2.597 |  |
| O 3 | −3.81 | −122.898 | −120.048 | −2.850 |  |
| O 5 | −3.78 | −122.914 | −119.902 | −3.013 |  |
| O 4 | −3.67 | −125.222 | −121.760 | −3.462 |  |
| Na 32 | −3.55 | −55.894 | −51.009 | −4.885 |  |
| O 10 | −2.79 | −125.257 | −121.768 | −3.489 |  |
| O 9 | −2.60 | −124.274 | −121.065 | −3.209 |  |
| Na 37 | −2.49 | −51.886 | −49.155 | −2.731 |  |
| Ta 65 | −2.48 | −100.543 | −97.605 | −2.938 |  |
| O 7 | −2.48 | −122.184 | −119.372 | −2.811 |  |
| Sb 63 | −2.47 | −91.584 | −88.970 | −2.615 |  |
| Na 39 | −2.46 | −52.868 | −49.919 | −2.949 |  |
| O 6 | −2.40 | −122.120 | −119.465 | −2.655 |  |
| Na 38 | −2.38 | −53.485 | −50.631 | −2.855 |  |
| V 61 | −2.35 | −109.055 | −105.589 | −3.466 |  |
| O 8 | −1.85 | −125.303 | −121.758 | −3.545 |  |
| O 11 | −1.10 | −122.869 | −119.902 | −2.967 | yes |
| O 12 | −1.06 | −125.166 | −121.760 | −3.406 | yes |
| O 13 | −1.04 | −122.980 | −120.048 | −2.931 | yes |
| O 14 | −0.99 | −122.121 | −119.464 | −2.657 | yes |
| O 15 | −0.99 | −122.206 | −119.380 | −2.826 | yes |
| Na 40 | −0.93 | −52.465 | −49.750 | −2.715 | yes |
| Na 41 | −0.83 | −53.151 | −50.399 | −2.752 | yes |
| Na 42 | −0.74 | −52.691 | −49.644 | −3.047 | yes |
| Na 43 | −0.73 | −53.127 | −49.814 | −3.313 | yes |
| Na 44 | −0.57 | −54.083 | −51.009 | −3.073 | yes |
| Na 45 | −0.56 | −53.544 | −50.324 | −3.221 | yes |
| Na 46 | 0.56 | −53.544 | −50.324 | −3.221 | yes |
| Na 47 | 0.57 | −54.083 | −51.009 | −3.073 | yes |
| Na 48 | 0.73 | −53.127 | −49.814 | −3.313 | yes |
| Na 49 | 0.74 | −52.691 | −49.644 | −3.047 | yes |
| Na 50 | 0.83 | −53.151 | −50.399 | −2.752 | yes |
| Na 51 | 0.93 | −52.465 | −49.750 | −2.715 | yes |
| O 16 | 0.99 | −122.206 | −119.380 | −2.826 | yes |
| O 17 | 0.99 | −122.121 | −119.464 | −2.657 | yes |
| O 18 | 1.04 | −122.980 | −120.048 | −2.931 | yes |
| O 19 | 1.06 | −125.166 | −121.760 | −3.406 | yes |
| O 20 | 1.10 | −122.869 | −119.902 | −2.967 | yes |
| O 23 | 1.85 | −125.303 | −121.758 | −3.545 |  |
| V 62 | 2.35 | −109.055 | −105.589 | −3.466 |  |
| Na 53 | 2.38 | −53.485 | −50.631 | −2.855 |  |
| O 21 | 2.40 | −122.120 | −119.465 | −2.655 |  |
| Na 54 | 2.46 | −52.868 | −49.919 | −2.949 |  |
| Sb 64 | 2.47 | −91.584 | −88.970 | −2.615 |  |
| O 22 | 2.48 | −122.184 | −119.372 | −2.811 |  |
| Ta 66 | 2.48 | −100.543 | −97.605 | −2.938 |  |
| Na 52 | 2.49 | −51.886 | −49.155 | −2.731 |  |
| O 24 | 2.60 | −124.274 | −121.065 | −3.209 |  |
| O 25 | 2.79 | −125.257 | −121.768 | −3.489 |  |
| Na 59 | 3.55 | −55.894 | −51.009 | −4.885 |  |
| O 27 | 3.67 | −125.222 | −121.760 | −3.462 |  |
| O 26 | 3.78 | −122.914 | −119.902 | −3.013 |  |
| O 28 | 3.81 | −122.898 | −120.048 | −2.850 |  |
| O 30 | 3.87 | −121.976 | −119.380 | −2.597 |  |
| O 29 | 3.88 | −121.891 | −119.464 | −2.427 |  |
| Na 55 | 3.93 | −52.739 | −49.750 | −2.989 |  |
| Na 58 | 4.07 | −55.086 | −49.814 | −5.272 |  |
| Na 60 | 4.16 | −54.626 | −50.324 | −4.303 |  |
| Na 56 | 4.22 | −53.522 | −50.399 | −3.123 |  |
| Na 57 | 4.37 | −53.889 | −49.644 | −4.245 |  |

The 22 inner atoms' mean shift is −2.992 eV, with a scatter of 0.236.

So the crystal's valence top lies at 1.850 + (−2.992) = −1.142 eV on the slab's zero. The ionisation energy is 2.226 − (−1.142) = 3.368 eV. The electron affinity is that less the gap, 3.368 − 2.477 = 0.891 eV.

At each point of the relaxation the driver returned the mean vacuum level and the held cores' mean potential, in eV.

| Point | Vacuum | Cores | Difference |
| --- | --- | --- | --- |
| 1 | 2.203 | −84.911 | 87.114 |
| 2 | 2.226 | −84.946 | 87.172 |

For both energies the error in eV is 0.236 for the inner cores' scatter, 0.058 for the last step of the relaxation and 0.004 for the mesh, which combine as √(0.236² + 0.058² + 0.004²) = 0.243, with the mesh's taken from (310). The slab's highest filled level lies 0.52 eV above the crystal's valence top. Within the atoms' spheres it is 98% O p, with 76% on the 64% of the atoms that lie within 2.5 Å of the outermost. The slab's lowest empty level lies 0.70 eV below the crystal's conduction bottom. Within the atoms' spheres it is 40% V d, 26% Na s and 15% O p, with 85% on the 64% of the atoms that lie within 2.5 Å of the outermost.

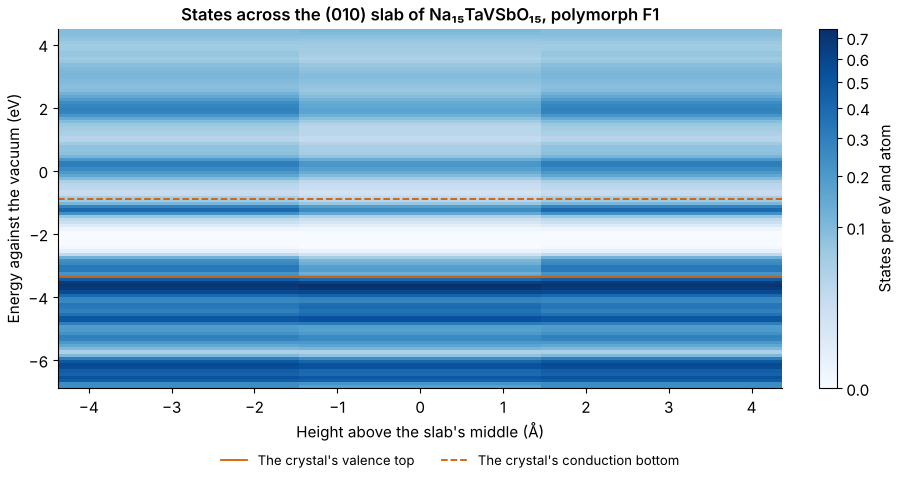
The density of states in slices across the (010) slab in r²SCAN+rVV10, counting only what lies within the atoms' spheres, with each atom shared between its two nearest slices. It comes from a 3×1×1 mesh with each level broadened by a Gaussian of 0.1 eV, so edges are blurred and a wide band can show false dips. The colour scale is stretched at its low end, so that faint states show.

These are the states per eV and atom near the edges, by slices of height in Å, for the upper half of the slab. Energies are in eV from the crystal's valence top.

| Energy | −1.5 to 1.5 | 1.5 to 4.4 |
| --- | --- | --- |
| −2.48 | 0.080 | 0.102 |
| −2.28 | 0.111 | 0.102 |
| −2.08 | 0.205 | 0.203 |
| −1.88 | 0.254 | 0.299 |
| −1.68 | 0.178 | 0.198 |
| −1.48 | 0.318 | 0.307 |
| −1.28 | 0.532 | 0.497 |
| −1.08 | 0.356 | 0.299 |
| −0.88 | 0.380 | 0.335 |
| −0.68 | 0.295 | 0.278 |
| −0.48 | 0.587 | 0.572 |
| −0.28 | 0.745 | 0.703 |
| −0.08 | 0.393 | 0.468 |
| 0.12 | 0.130 | 0.221 |
| 0.32 | 0.178 | 0.328 |
| 0.52 | 0.109 | 0.234 |
| 0.72 | 0.012 | 0.026 |
| 0.92 | 0.000 | 0.000 |
| 1.12 | 0.000 | 0.000 |
| 1.32 | 0.000 | 0.000 |
| 1.52 | 0.000 | 0.000 |
| 1.72 | 0.009 | 0.016 |
| 1.92 | 0.045 | 0.072 |
| 2.12 | 0.251 | 0.390 |
| 2.32 | 0.068 | 0.108 |
| 2.52 | 0.029 | 0.052 |
| 2.72 | 0.011 | 0.019 |
| 2.92 | 0.019 | 0.033 |
| 3.12 | 0.061 | 0.100 |
| 3.32 | 0.138 | 0.205 |
| 3.52 | 0.210 | 0.308 |
| 3.72 | 0.136 | 0.203 |
| 3.92 | 0.055 | 0.082 |
| 4.12 | 0.050 | 0.079 |
| 4.32 | 0.025 | 0.038 |
| 4.52 | 0.033 | 0.044 |
| 4.72 | 0.033 | 0.058 |
| 4.92 | 0.060 | 0.096 |

### The (110) face

The slab has 66 atoms in 2 repeats of the crystal, and as cut is 16.1 Å thick. No thicker one was run in DFT.

This is VASP's electrostatic energy of an electron, averaged over planes, on the slab's own zero. Each pair is a height above the slab's middle in Å and the energy in eV.

```
−15.00 1.492; −14.50 1.492; −14.00 1.492; −13.50 1.492; −13.00 1.491; −12.50 1.490; −12.00 1.487; −11.50 1.482; −11.00 1.472; −10.50 1.452; −10.00 1.413; −9.50 1.332; −9.00 1.149; −8.50 0.621; −8.00 −1.082; −7.50 −4.482; −7.00 −6.593; −6.50 −5.215; −6.00 −2.635; −5.50 −1.863; −5.00 −2.405; −4.50 −5.048; −4.00 −4.262; −3.50 −3.782; −3.00 −5.579; −2.50 −2.292; −2.00 −1.697; −1.50 −3.291; −1.00 −3.421; −0.50 −4.916; 0.00 −2.557; 0.50 −1.348; 1.00 −2.801; 1.50 −4.634; 2.00 −2.598; 2.50 −0.523; 3.00 −0.569; 3.50 −2.028; 4.00 −4.003; 4.50 −1.700; 5.00 −2.858; 5.50 −3.476; 6.00 −0.397; 6.50 −2.930; 7.00 −2.199; 7.50 −1.901; 8.00 −0.517; 8.50 3.786; 9.00 5.031; 9.50 5.254; 10.00 5.299; 10.50 5.309; 11.00 5.312; 11.50 5.313; 12.00 5.313; 12.50 5.314; 13.00 5.314; 13.50 5.314; 14.00 5.314; 14.50 5.314; 15.00 5.314
```

The vacuum level, read 1.5 Å from the cell's edge, is 1.492 eV below the slab and 5.314 above it. It changes by 0.000 eV over the next 0.7 Å inward.

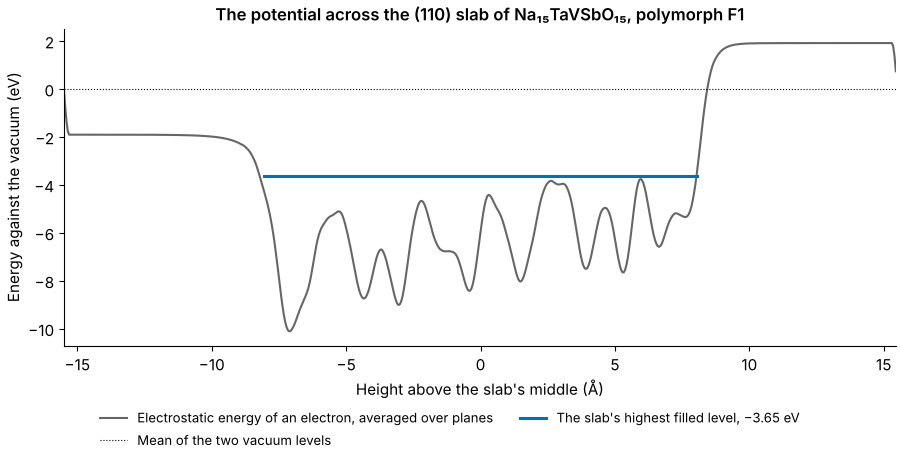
The potential across the (110) slab in r²SCAN+rVV10, with the slab's own highest filled level. The step at the cell's edge is the dipole correction.

VASP printed the potential at each atom's core, and the levels at the k-points of the slab's highest filled one and its lowest empty one:

```
 average (electrostatic) potential at core
       1-122.1408       2-125.7762       3-125.7812       4-125.7870       5-123.1431
       6-125.7326       7-122.9935       8-123.0673       9-123.0406      10-122.9586
      11-123.4176      12-122.8746      13-123.1161      14-123.0994      15-124.1009
      16-122.7425      17-124.2567      18-124.2505      19-124.2136      20-121.6536
      21-124.1565      22-121.5073      23-121.6205      24-121.5419      25-121.4523
      26-122.8622      27-121.3769      28-122.4957      29-122.1584      30-122.0367
      31 -56.5588      32 -54.9078      33 -54.6134      34 -53.7659      35 -53.6138
      36 -53.0405      37 -53.5792      38 -54.7060      39 -54.0110      40 -53.1883
      41 -53.8376      42 -53.2325      43 -52.6570      44 -53.0225      45 -53.6290
      46 -53.8778      47 -53.4683      48 -53.0209      49 -52.1390      50 -52.3003
      51 -51.8443      52 -52.0967      53 -53.1010      54 -52.6069      55 -52.0596
      56 -52.1402      57 -51.6024      58 -52.0038      59 -52.2581      60 -52.3148
      61-109.6432      62-108.0082      63 -92.5954      64 -91.0372      65-100.6856
      66 -98.8708

 k-point     6 :       0.5000    0.5000    0.0000
  band No.  band energies     occupation 
    234      -0.3456      2.00000
    235      -0.2882      1.99839
    236      -0.2429      1.69312
    237       0.1790      0.00000
    238       0.3955      0.00000
    239       0.7795      0.00000

 k-point     1 :       0.0000    0.0000    0.0000
  band No.  band energies     occupation 
    234      -0.4085      2.00000
    235      -0.3010      1.99983
    236      -0.2811      1.99523
    237      -0.2081      0.53495
    238       0.4268      0.00000
    239       0.4836      0.00000
```

The potential at each atom's core, in eV, is compared with that at the same site of the crystal. The atoms marked as inner give the shift between the two zeros, and the others show how far the face's influence reaches.

| Atom | Height (Å) | In the slab | In the crystal | Shift | Inner |
| --- | --- | --- | --- | --- | --- |
| Na 32 | −7.82 | −54.908 | −50.631 | −4.277 |  |
| Na 31 | −7.55 | −56.559 | −51.009 | −5.550 |  |
| Na 33 | −7.51 | −54.613 | −50.324 | −4.290 |  |
| O 1 | −7.33 | −122.141 | −119.902 | −2.239 |  |
| O 2 | −7.15 | −125.776 | −121.768 | −4.008 |  |
| O 3 | −7.04 | −125.781 | −121.760 | −4.021 |  |
| O 4 | −6.56 | −125.787 | −121.758 | −4.029 |  |
| Na 34 | −6.47 | −53.766 | −49.644 | −4.122 |  |
| Na 35 | −6.44 | −53.614 | −49.814 | −3.800 |  |
| V 61 | −6.39 | −109.643 | −105.589 | −4.054 |  |
| O 5 | −5.60 | −123.143 | −119.380 | −3.764 |  |
| Na 36 | −5.05 | −53.041 | −49.750 | −3.290 |  |
| Na 37 | −4.87 | −53.579 | −49.919 | −3.660 |  |
| Na 38 | −4.78 | −54.706 | −51.009 | −3.697 |  |
| O 6 | −4.73 | −125.733 | −121.760 | −3.973 |  |
| O 7 | −4.32 | −122.993 | −119.372 | −3.621 |  |
| O 8 | −4.27 | −123.067 | −119.464 | −3.603 |  |
| Sb 63 | −3.67 | −92.595 | −88.970 | −3.626 |  |
| Na 39 | −3.64 | −54.011 | −50.399 | −3.612 |  |
| Na 40 | −3.57 | −53.188 | −49.644 | −3.544 |  |
| O 9 | −3.09 | −123.041 | −119.465 | −3.576 |  |
| O 10 | −3.06 | −122.959 | −119.380 | −3.579 |  |
| O 11 | −2.72 | −123.418 | −120.048 | −3.369 | yes |
| Na 41 | −2.43 | −53.838 | −50.324 | −3.514 | yes |
| Na 42 | −2.43 | −53.233 | −49.750 | −3.482 | yes |
| Na 43 | −2.41 | −52.657 | −49.155 | −3.502 | yes |
| O 12 | −1.80 | −122.875 | −119.464 | −3.411 | yes |
| O 13 | −1.52 | −123.116 | −119.902 | −3.215 | yes |
| Na 44 | −1.00 | −53.023 | −49.814 | −3.209 | yes |
| Na 45 | −0.92 | −53.629 | −50.399 | −3.230 | yes |
| Ta 65 | −0.84 | −100.686 | −97.605 | −3.081 | yes |
| O 14 | −0.34 | −123.099 | −120.048 | −3.051 | yes |
| O 15 | −0.25 | −124.101 | −121.065 | −3.036 | yes |
| Na 46 | 0.25 | −53.878 | −51.009 | −2.869 | yes |
| Na 47 | 0.40 | −53.468 | −50.631 | −2.837 | yes |
| Na 48 | 0.76 | −53.021 | −50.324 | −2.697 | yes |
| O 16 | 0.76 | −122.743 | −119.902 | −2.841 | yes |
| O 17 | 1.28 | −124.257 | −121.768 | −2.489 | yes |
| O 18 | 1.28 | −124.251 | −121.760 | −2.490 | yes |
| O 19 | 1.65 | −124.214 | −121.758 | −2.456 | yes |
| Na 49 | 1.84 | −52.139 | −49.644 | −2.495 | yes |
| Na 50 | 1.91 | −52.300 | −49.814 | −2.486 | yes |
| V 62 | 1.95 | −108.008 | −105.589 | −2.419 | yes |
| O 20 | 2.80 | −121.654 | −119.380 | −2.274 | yes |
| Na 51 | 3.40 | −51.844 | −49.750 | −2.094 |  |
| Na 53 | 3.43 | −53.101 | −51.009 | −2.092 |  |
| Na 52 | 3.46 | −52.097 | −49.919 | −2.178 |  |
| O 21 | 3.63 | −124.156 | −121.760 | −2.396 |  |
| O 22 | 3.95 | −121.507 | −119.372 | −2.135 |  |
| O 23 | 4.04 | −121.621 | −119.464 | −2.157 |  |
| Na 55 | 4.57 | −52.060 | −49.644 | −2.416 |  |
| Sb 64 | 4.66 | −91.037 | −88.970 | −2.068 |  |
| Na 54 | 4.89 | −52.607 | −50.399 | −2.208 |  |
| O 25 | 5.27 | −121.452 | −119.380 | −2.073 |  |
| O 24 | 5.32 | −121.542 | −119.465 | −2.077 |  |
| O 26 | 5.46 | −122.862 | −120.048 | −2.814 |  |
| Na 57 | 5.97 | −51.602 | −49.750 | −1.852 |  |
| Na 58 | 5.99 | −52.004 | −49.155 | −2.849 |  |
| Na 56 | 6.09 | −52.140 | −50.324 | −1.816 |  |
| O 27 | 6.46 | −121.377 | −119.464 | −1.913 |  |
| O 28 | 6.67 | −122.496 | −119.902 | −2.594 |  |
| Ta 66 | 7.14 | −98.871 | −97.605 | −1.266 |  |
| Na 59 | 7.39 | −52.258 | −49.814 | −2.444 |  |
| Na 60 | 7.48 | −52.315 | −50.399 | −1.916 |  |
| O 29 | 7.78 | −122.158 | −120.048 | −2.110 |  |
| O 30 | 8.06 | −122.037 | −121.065 | −0.972 |  |

The 22 inner atoms' mean shift is −2.930 eV, with a scatter of 0.072 about a slope that, if it went on, would drop 1.91 eV from the middle to a side.

No band edges are taken from this face, since its two sides differ, and its middle holds a field of about 0.2 V/Å, in a slab 16 Å thick. Its own highest filled level lies 1.73 and 5.56 eV under the vacuum below and above.

### The alignment

| Face | Ionisation energy, r²SCAN+rVV10 (eV) | Electron affinity (eV) |
| --- | --- | --- |
| (010) | 3.37 | 0.89 |

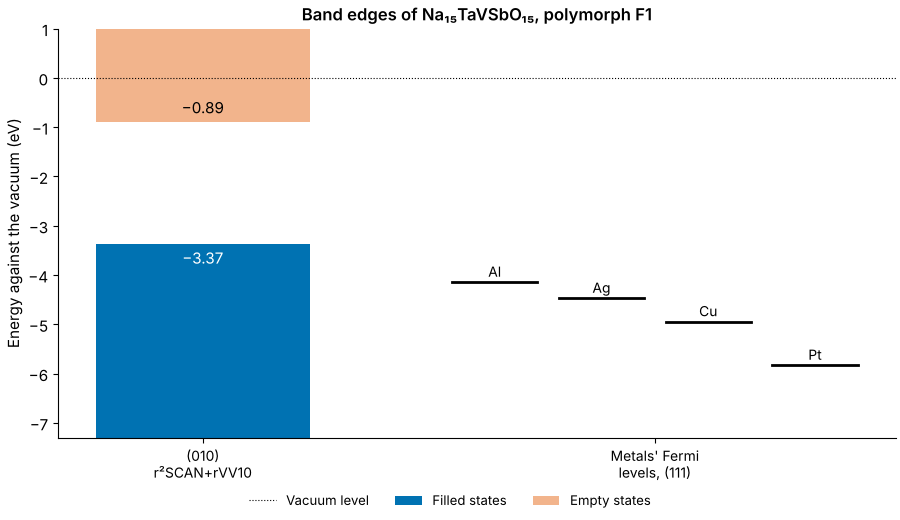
The band edges against the vacuum, face by face, beside the Fermi levels of metals as calculated in r²SCAN+rVV10.

In r²SCAN+rVV10 the (010) slab has a filled level 0.52 eV above the valence top, with 76% of it on the outer 64% of the atoms and an empty level 0.70 eV below the conduction bottom, with 85% of it on the outer 64% of the atoms.

By the Schottky–Mott rule a metal of work function Φ has a barrier of Φ less the affinity for electrons, and of the ionisation energy less Φ for holes. A negative barrier means that carriers spill in. Real interfaces have states of their own, which draw the barriers toward a common value. The metals' work functions come from (111) slabs, calculated in r²SCAN+rVV10 by the same method. For each, the Fermi level and the planar average were:

```
Al, 9 layers, 20×20×1 mesh

 E-fermi :   4.0038     XC(G=0):  -7.6679     alpha+bet : -9.9940

−14.64 8.146; −13.14 8.146; −11.64 8.032; −10.14 3.371; −8.64 −3.695; −7.14 −11.490; −5.64 3.044; −4.14 −6.661; −2.64 −9.401; −1.14 3.188; 0.36 −9.142; 1.86 −6.858; 3.36 3.047; 4.86 −11.383; 6.36 −4.547; 7.86 2.814; 9.36 −13.411; 10.86 7.278; 12.36 8.130; 13.86 8.147; 15.36 8.145
```

So Al has 8.146 − (4.004) = 4.14 eV.

```
Ag, 9 layers, 20×20×1 mesh

 E-fermi :   3.0705     XC(G=0):  -8.9833     alpha+bet : -6.3007

−15.12 7.538; −13.62 7.537; −12.12 7.489; −10.62 5.384; −9.12 −10.134; −7.62 −4.396; −6.12 2.654; −4.62 −13.264; −3.12 0.235; −1.62 −0.237; −0.12 −13.071; 1.38 2.918; 2.88 −5.026; 4.38 −9.917; 5.88 3.656; 7.38 −9.875; 8.88 −4.741; 10.38 3.585; 11.88 7.450; 13.38 7.536; 14.88 7.538
```

So Ag has 7.538 − (3.070) = 4.47 eV.

```
Cu, 10 layers, 22×22×1 mesh

 E-fermi :   1.7365     XC(G=0):  -9.4817     alpha+bet : -7.3724

−14.81 6.679; −13.31 6.674; −11.81 6.627; −10.31 4.255; −8.81 −5.879; −7.31 −8.695; −5.81 −1.137; −4.31 0.255; −2.81 −7.567; −1.31 −7.301; 0.19 0.661; 1.69 −1.623; 3.19 −9.003; 4.69 −5.147; 6.19 1.355; 7.69 −3.765; 9.19 −9.046; 10.69 5.743; 12.19 6.656; 13.69 6.675; 15.19 6.680
```

So Cu has 6.679 − (1.736) = 4.94 eV.

```
Pt, 9 layers, 20×20×1 mesh

 E-fermi :   4.3449     XC(G=0): -10.1580     alpha+bet : -9.2344

−14.69 10.172; −13.19 10.170; −11.69 10.127; −10.19 6.765; −8.69 −10.223; −7.19 −10.721; −5.69 3.965; −4.19 −12.144; −2.69 −10.215; −1.19 3.995; 0.31 −12.902; 1.81 −9.117; 3.31 3.831; 4.81 −13.684; 6.31 −8.427; 7.81 4.113; 9.31 −14.334; 10.81 9.616; 12.31 10.164; 13.81 10.171; 15.31 10.172
```

So Pt has 10.172 − (4.345) = 5.83 eV.

The barriers are those on (010) in r²SCAN+rVV10, whose ionisation energy is 3.37 eV and affinity 0.89 eV.

| Metal | Φ on (111) (eV) | Barrier for electrons (eV) | Barrier for holes (eV) |
| --- | --- | --- | --- |
| Al | 4.14 | 3.25 | −0.77 |
| Ag | 4.47 | 3.58 | −1.10 |
| Cu | 4.94 | 4.05 | −1.58 |
| Pt | 5.83 | 4.94 | −2.46 |

### Wall times

VASP, r²SCAN+rVV10: the crystal of 33 atoms on a 4×3×3 mesh took 7 minutes on a machine with 16 CPU cores.

### Result

On (010), the lowest of the faces that give band edges in DFT, the ionisation energy is 3.37 ± 0.24 eV and the electron affinity 0.89 ± 0.24 eV in r²SCAN+rVV10, with a gap of 2.48 eV. The error in eV is 0.236 for the inner cores' scatter, 0.058 for the last step of the relaxation and 0.004 for the mesh, which combine as √(0.236² + 0.058² + 0.004²) = 0.243, and leaves out the functional's own.

By the Schottky–Mott rule, which ignores the interface's own states, the barrier for electrons from Al is 3.25 eV, and that for holes from Pt is none. Water's redox levels weren't simulated, so nothing is claimed about splitting it.

### Limits

The faces are clean and in vacuum. Water, adsorbates or another termination add dipoles, which would move these levels. Spin–orbit coupling is left out, and would move an edge that lies on a heavy element. (310) gives no band edges, since its two sides differ, and its middle holds a field of about 0.1 V/Å, in a slab 9 Å thick. (001) gives no band edges, since its slab has no gap, so the face's own states set the potential inside it. (110) gives no band edges, since its two sides differ, and its middle holds a field of about 0.2 V/Å, in a slab 16 Å thick. There is no hybrid correction, since its run on the slab didn't finish, so the gap is probably too narrow and the ionisation energy too small.

## Optical transitions of the defects in polymorph F1 of Na₁₅TaVSbO₁₅

Light moves an electron faster than the atoms can follow. So a defect absorbs at its level's distance from a band plus the energy by which its new charge then relaxes, and emits at that distance less the relaxation of its old one. Each of those relaxation energies needs one charge calculated with the atoms where the other charge had left them.

The supercell of 66 atoms, the settings of VASP's r²SCAN+rVV10, the formation energy and the crystal's chemical potentials are those of the native point defects. There the perfect cell's energy was −581.4276 eV, and HSE06's band edges gave E_v = 0.542 eV and a gap of 3.56 eV.

In such a cell the atoms screen the old charge q′, and only the electrons screen the new one, q. A unit charge's images cost 0.7579 eV with the electronic permittivity (as DFT gave it for the dielectric response, with principal values of 2.74, 2.85 and 2.87) and 0.3010 eV with the static one, so the relaxed atoms hold a charge p = −q′(1 − 0.3010/0.7579). After Gake, Kumagai, Freysoldt and Oba, the correction is then the old charge's own, less 0.7579(q′ + p)², plus 0.7579(q + p)², less (q + p)C + (q − q′)C′. C is the constant by which the sudden change of potential at the far atoms differs from a point charge's, and C′ is the old charge's such constant, from its table. That point charge is put on the atom with the largest share of the orbital, if that is over a quarter, and otherwise on the defect. A transition's error bar has those two constants' scatter and the two states' change with k. Levels in the gap were taken with common defects first. The list needn't be complete, and some of its defects may be rare.

### The Sb-on-Ta antisite (0/−1)

Among the native defects, the two relaxed states gave these values.

| State | E_defect − E_perfect (eV) | Far atoms' constant (V) | E_corr (eV) | E_f against the pure elements, at E_F = 0 (eV) |
|---|---|---|---|---|
| Sb-on-Ta antisite at 0 | 28.026 | 0.000 | 0.000 | 5.15 |
| Sb-on-Ta antisite at −1 | 31.403 | −0.137 | 0.164 | 8.15 |

At charge 0, with the atoms of charge −1, VASP ended with these iterations and levels, in eV.

```
       N       E                     dE             d eps       ncg     rms          rms(c)
...
DAV:   5    -0.552569776787E+03    0.35981E-02   -0.28967E-02   560   0.525E-01    0.424E-01
DAV:   6    -0.552564580730E+03    0.51961E-02   -0.92727E-03   520   0.320E-01    0.134E-01
DAV:   7    -0.552564023366E+03    0.55736E-03   -0.13452E-03   456   0.126E-01    0.112E-01
DAV:   8    -0.552563747641E+03    0.27572E-03   -0.45392E-04   368   0.653E-02    0.854E-02
DAV:   9    -0.552563511733E+03    0.23591E-03   -0.99375E-05   280   0.438E-02    0.494E-02
DAV:  10    -0.552563430571E+03    0.81161E-04   -0.36781E-05   256   0.249E-02
   1 F= -.55256343E+03 E0= -.55256343E+03  d E =-.285961E-11

  free  energy   TOTEN  =      -552.56343057 eV
  energy  without entropy=     -552.56343057  energy(sigma->0) =     -552.56343057

 k-point     1 :       0.1470    0.1870   -0.3330
  band No.  band energies     occupation
    214       1.3072      2.00000
    215       1.3342      2.00000
    216       1.3459      2.00000
    217       1.4381      2.00000
    218       1.4829      2.00000
    219       1.4958      2.00000
    220       2.2670      0.00000
    221       3.8959      0.00000
    222       3.9164      0.00000
    223       4.1065      0.00000
    224       4.1145      0.00000
    225       4.6624      0.00000
```

This single point took 1 min of wall time on 16 CPU cores. Its potentials at the atoms were these, and are compared with those of the old charge's relaxed cell. Its atoms are O 1 to 30, Na 31 to 60, V 61 to 62, Sb 63 to 65 and Ta 66.

```
       1 -74.7847       2 -76.8130       3 -74.5599       4 -76.8151       5 -76.9404
       6 -76.2578       7 -74.5667       8 -74.5212       9 -74.5639      10 -74.5493
      11 -76.8059      12 -74.9973      13 -76.0696      14 -74.9954      15 -76.0522
      16 -74.5295      17 -76.9977      18 -74.4170      19 -77.0008      20 -76.8062
      21 -75.5096      22 -74.6972      23 -74.4620      24 -74.7172      25 -74.4745
      26 -76.9927      27 -75.9955      28 -75.1598      29 -75.9818      30 -75.1441
      31 -50.9316      32 -50.2443      33 -50.6708      34 -51.4555      35 -49.5859
      36 -51.4551      37 -50.6507      38 -50.0992      39 -50.0281      40 -50.9836
      41 -50.0340      42 -50.1052      43 -50.2497      44 -50.9272      45 -50.1883
      46 -50.4929      47 -49.8581      48 -51.1158      49 -51.3398      50 -49.8048
      51 -51.3226      52 -51.1052      53 -50.1268      54 -50.1874      55 -51.1817
      56 -50.1979      57 -50.1430      58 -49.8524      59 -50.5037      60 -50.2547
      61 -57.3137      62 -57.5169      63 -95.0923      64 -94.9685      65 -96.7047
      66 -46.1140
```

Here p = 0.603, and C = 0.038 V with a scatter of 0.048 V, so the correction is 0.164 − 0.7579 × (−0.397)² + 0.7579 × (0.603)² − (0.603)(0.038) − (+1)(−0.137) = +0.434 eV. Charge 0 then relaxes by (−552.5634 + (0.434)) − (−553.4016 + (0.000)) = 1.27 eV.

At charge −1, with the atoms of charge 0, VASP ended with these iterations and levels, in eV.

```
       N       E                     dE             d eps       ncg     rms          rms(c)
...
DAV:  18    -0.549511855670E+03    0.74639E-03   -0.21589E-03   984   0.154E-01    0.758E-01
DAV:  19    -0.549512841524E+03   -0.98585E-03   -0.44539E-03  1008   0.243E-01    0.787E-01
DAV:  20    -0.549513174398E+03   -0.33287E-03   -0.26993E-03   960   0.210E-01    0.484E-01
DAV:  21    -0.549513466765E+03   -0.29237E-03   -0.57449E-03  1064   0.193E-01    0.238E-01
DAV:  22    -0.549513657287E+03   -0.19052E-03   -0.95258E-04   768   0.823E-02    0.178E-01
DAV:  23    -0.549513668670E+03   -0.11383E-04   -0.13215E-04   608   0.423E-02
   1 F= -.54951367E+03 E0= -.54951367E+03  d E =-.259655E-05  mag=     1.0000

  free  energy   TOTEN  =      -549.51366867 eV
  energy  without entropy=     -549.51366607  energy(sigma->0) =     -549.51366737

 spin component 1
 k-point     1 :       0.1470    0.1870   -0.3330
  band No.  band energies     occupation
    215       1.1125      1.00000
    216       1.1650      1.00000
    217       1.2484      1.00000
    218       1.2638      1.00000
    219       1.2880      1.00000
    220       3.9258      0.99998
    221       4.0416      0.00002
    222       4.1065      0.00000
    223       4.1448      0.00000
    224       4.2274      0.00000
    225       4.5553      0.00000
    226       4.9458      0.00000
 spin component 2
 k-point     1 :       0.1470    0.1870   -0.3330
  band No.  band energies     occupation
    214       1.1135      1.00000
    215       1.1177      1.00000
    216       1.1919      1.00000
    217       1.2536      1.00000
    218       1.2725      1.00000
    219       1.3007      1.00000
    220       4.2625      0.00000
    221       4.3375      0.00000
    222       4.4386      0.00000
    223       4.4720      0.00000
    224       4.6087      0.00000
    225       4.7499      0.00000
```

This single point took 3 min of wall time on 16 CPU cores. Its potentials at the atoms were these, and are compared with those of the old charge's relaxed cell. Its atoms are O 1 to 30, Na 31 to 60, V 61 to 62, Sb 63 to 65 and Ta 66.

```
       1 -74.7070       2 -76.6845       3 -74.6784       4 -76.6743       5 -76.7328
       6 -76.3916       7 -74.8363       8 -74.6477       9 -74.8414      10 -74.6524
      11 -76.6791      12 -75.2731      13 -75.1918      14 -75.2753      15 -75.1776
      16 -74.9067      17 -76.7430      18 -74.8164      19 -76.7466      20 -76.7056
      21 -75.5342      22 -74.7137      23 -74.8005      24 -74.7043      25 -74.8169
      26 -76.7210      27 -75.0239      28 -75.3765      29 -75.0316      30 -75.3656
      31 -50.7211      32 -50.0365      33 -50.9886      34 -51.4259      35 -49.7709
      36 -51.3802      37 -50.9640      38 -50.4206      39 -50.3987      40 -51.0698
      41 -50.4183      42 -50.4121      43 -50.0320      44 -50.7276      45 -50.4175
      46 -50.6342      47 -50.2747      48 -50.6617      49 -51.4500      50 -49.6158
      51 -51.4543      52 -50.6399      53 -50.1452      54 -50.3394      55 -50.9757
      56 -50.3596      57 -50.1529      58 -50.2660      59 -50.6334      60 -50.5116
      61 -56.8045      62 -57.0239      63 -95.1935      64 -95.3508      65 -95.4141
      66 -46.3553
```

Here p = 0.000, and C = −0.278 V with a scatter of 0.282 V, so the correction is 0.000 − 0.7579 × (0.000)² + 0.7579 × (−1.000)² − (−1.000)(−0.278) − (−1)(0.000) = +0.480 eV. Charge −1 then relaxes by (−549.5137 + (0.480)) − (−550.0249 + (0.164)) = 0.83 eV. At these atoms the electron is spread widely enough to count as a band's, so the defect's own relaxation energy may be larger than this.

The level is the difference of the two formation energies, 8.15 − (5.15) = 3.00 eV above the valence band. A carrier spread out at the other charge's atoms, so the marked energies may be only bounds, with no band shape.

| The carrier comes from or goes to the | Zero-phonon line (eV) | Absorption (eV) | Emission (eV) | Width at 300 K (eV) |
|---|---|---|---|---|
| conduction band | 3.56 − 3.00 = 0.56 | 0.56 + 1.27 = 1.83 ± 0.05 | 0.56 − 0.83 = −0.27 ± 0.29 or less (so no light) |  |
| valence band | 3.00 | 3.00 + 0.83 = 3.83 ± 0.29 or more | 3.00 − 1.27 = 1.73 ± 0.05 |  |

### The O interstitial (−1/−2)

Among the native defects, the two relaxed states gave these values.

| State | E_defect − E_perfect (eV) | Far atoms' constant (V) | E_corr (eV) | E_f against the pure elements, at E_F = 0 (eV) |
|---|---|---|---|---|
| O interstitial at −1 | −4.588 | −0.059 | 0.242 | 0.79 |
| O interstitial at −2 | −3.147 | −0.028 | 1.148 | 2.59 |

At charge −1, with the atoms of charge −2, VASP ended with these iterations and levels, in eV.

```
       N       E                     dE             d eps       ncg     rms          rms(c)
...
DAV:  16    -0.585796763338E+03    0.61161E-03   -0.43960E-02  1296   0.731E-01    0.836E-01
DAV:  17    -0.585796792431E+03   -0.29093E-04   -0.14667E-02  1272   0.425E-01    0.548E-01
DAV:  18    -0.585797061295E+03   -0.26886E-03   -0.71179E-03  1144   0.277E-01    0.289E-01
DAV:  19    -0.585796817535E+03    0.24376E-03   -0.35540E-03  1072   0.215E-01    0.156E-01
DAV:  20    -0.585796775648E+03    0.41888E-04   -0.13419E-03   912   0.115E-01    0.196E-01
DAV:  21    -0.585796753527E+03    0.22121E-04   -0.56739E-04   704   0.678E-02
   1 F= -.58579675E+03 E0= -.58579185E+03  d E =-.981238E-02  mag=     1.0000

  free  energy   TOTEN  =      -585.79675353 eV
  energy  without entropy=     -585.78694115  energy(sigma->0) =     -585.79184734

 spin component 1
 k-point     1 :       0.1470    0.1870   -0.3330
  band No.  band energies     occupation
    221       0.8765      1.00000
    222       0.9043      1.00000
    223       0.9188      1.00000
    224       0.9307      1.00000
    225       0.9765      1.00000
    226       1.0091      1.00000
    227       3.8011      0.00000
    228       3.8108      0.00000
    229       3.8620      0.00000
    230       3.8726      0.00000
    231       4.4726      0.00000
    232       4.7342      0.00000
 spin component 2
 k-point     1 :       0.1470    0.1870   -0.3330
  band No.  band energies     occupation
    220       0.9645      1.00000
    221       1.0047      1.00000
    222       1.0251      1.00000
    223       1.0299      1.00000
    224       1.0614      0.99832
    225       1.0951      0.70736
    226       1.1105      0.29432
    227       3.8010      0.00000
    228       3.8109      0.00000
    229       3.8616      0.00000
    230       3.8722      0.00000
    231       4.4825      0.00000
```

This single point took 2 min of wall time on 16 CPU cores. Its potentials at the atoms were these, and are compared with those of the old charge's relaxed cell. Its atoms are O 1 to 31, Na 32 to 61, V 62 to 63, Sb 64 to 65 and Ta 66 to 67.

```
       1 -75.0876       2 -77.0590       3 -75.0821       4 -77.0595       5 -77.1084
       6 -75.0825       7 -75.0856       8 -75.0234       9 -75.0555      10 -74.9346
      11 -77.0841      12 -75.0368      13 -75.3660      14 -75.1965      15 -75.3585
      16 -75.1409      17 -77.1260      18 -75.0197      19 -77.1275      20 -77.0076
      21 -76.3764      22 -75.0303      23 -75.1138      24 -75.0557      25 -75.0080
      26 -77.1100      27 -75.3337      28 -75.0178      29 -75.3131      30 -74.9477
      31 -75.2254      32 -50.5877      33 -50.3304      34 -50.2943      35 -51.7158
      36 -49.9425      37 -51.7098      38 -50.2969      39 -50.2026      40 -50.3816
      41 -51.1256      42 -50.3388      43 -50.1395      44 -50.3046      45 -50.5889
      46 -50.5990      47 -50.5426      48 -50.2597      49 -51.0505      50 -51.5609
      51 -49.9244      52 -51.5458      53 -51.0269      54 -50.5003      55 -50.5436
      56 -51.1268      57 -50.5233      58 -50.4844      59 -50.2259      60 -50.4834
      61 -50.6758      62 -57.5625      63 -57.5998      64 -95.5075      65 -95.5135
      66 -46.3374      67 -46.3609
```

Here p = 1.206, and C = 0.197 V with a scatter of 0.171 V, so the correction is 1.148 − 0.7579 × (−0.794)² + 0.7579 × (0.206)² − (0.206)(0.197) − (+1)(−0.028) = +0.689 eV. Charge −1 then relaxes by (−585.7918 + (0.689)) − (−586.0160 + (0.242)) = 0.67 eV. At these atoms the hole is spread widely enough to count as a band's, so the defect's own relaxation energy may be larger than this.

At charge −2, with the atoms of charge −1, VASP ended with these iterations and levels, in eV.

```
       N       E                     dE             d eps       ncg     rms          rms(c)
...
DAV:   9    -0.583698564781E+03    0.17430E-01   -0.54002E-02   688   0.829E-01    0.307E-01
DAV:  10    -0.583698255467E+03    0.30931E-03   -0.19175E-02   528   0.373E-01    0.215E-01
DAV:  11    -0.583697648140E+03    0.60733E-03   -0.24900E-03   520   0.182E-01    0.110E-01
DAV:  12    -0.583697391636E+03    0.25650E-03   -0.70608E-04   448   0.946E-02    0.807E-02
DAV:  13    -0.583697076185E+03    0.31545E-03   -0.25236E-04   320   0.112E-01    0.272E-02
DAV:  14    -0.583697087473E+03   -0.11288E-04   -0.25074E-04   320   0.630E-02
   1 F= -.58369709E+03 E0= -.58369709E+03  d E =-.614456E-16

  free  energy   TOTEN  =      -583.69708747 eV
  energy  without entropy=     -583.69708747  energy(sigma->0) =     -583.69708747

 k-point     1 :       0.1470    0.1870   -0.3330
  band No.  band energies     occupation
    221       1.3037      2.00000
    222       1.4428      2.00000
    223       1.6722      2.00000
    224       1.9888      2.00000
    225       2.2904      2.00000
    226       2.8790      2.00000
    227       3.3299      0.00000
    228       3.3379      0.00000
    229       3.7526      0.00000
    230       3.7725      0.00000
    231       4.2386      0.00000
    232       4.5448      0.00000
```

This single point took 3 min of wall time on 16 CPU cores. Its potentials at the atoms were these, and are compared with those of the old charge's relaxed cell. Its atoms are O 1 to 31, Na 32 to 61, V 62 to 63, Sb 64 to 65 and Ta 66 to 67.

```
       1 -74.6504       2 -77.5904       3 -74.6888       4 -77.5982       5 -77.2066
       6 -76.5169       7 -75.2268       8 -74.6678       9 -75.2494      10 -74.7742
      11 -77.6054      12 -75.6076      13 -74.9881      14 -75.5781      15 -74.4936
      16 -75.1785      17 -77.1349      18 -75.1856      19 -77.1409      20 -77.5550
      21 -74.9145      22 -74.5655      23 -75.0018      24 -74.6945      25 -75.0746
      26 -77.1584      27 -74.2810      28 -75.6066      29 -73.4253      30 -75.6017
      31 -73.1747      32 -49.8933      33 -49.8736      34 -51.4156      35 -51.8329
      36 -49.8035      37 -51.8399      38 -51.4343      39 -50.8228      40 -50.6736
      41 -51.3533      42 -50.6762      43 -50.8637      44 -50.1269      45 -50.2752
      46 -50.8753      47 -50.5890      48 -50.6938      49 -49.8177      50 -51.9569
      51 -49.8965      52 -51.8156      53 -49.8464      54 -49.7727      55 -50.0970
      56 -50.8743      57 -50.3665      58 -49.9812      59 -50.7278      60 -50.8445
      61 -50.7440      62 -58.0722      63 -57.6352      64 -95.2427      65 -95.7082
      66 -46.6117      67 -45.4632
```

Here p = 0.603, and C = −0.034 V with a scatter of 0.094 V, so the correction is 0.242 − 0.7579 × (−0.397)² + 0.7579 × (−1.397)² − (−1.397)(−0.034) − (−1)(−0.059) = +1.496 eV. Charge −2 then relaxes by (−583.6971 + (1.496)) − (−584.5749 + (1.148)) = 1.23 eV.

The level is the difference of the two formation energies, 2.59 − (0.79) = 1.80 eV above the valence band. No band shape: the two structures differ by up to 5.6 Å, by a rebuilding or a change of site, so absorption and emission needn't belong to one cycle. A carrier spread out at the other charge's atoms, so the marked energies may be only bounds, with no band shape.

| The carrier comes from or goes to the | Zero-phonon line (eV) | Absorption (eV) | Emission (eV) | Width at 300 K (eV) |
|---|---|---|---|---|
| conduction band | 3.56 − 1.80 = 1.75 | 1.75 + 0.67 = 2.42 ± 0.10 or more | 1.75 − 1.23 = 0.52 ± 0.15 |  |
| valence band | 1.80 | 1.80 + 1.23 = 3.03 ± 0.15 | 1.80 − 0.67 = 1.13 ± 0.10 or less |  |

### The O vacancy (+2/+1)

Among the native defects, the two relaxed states gave these values.

| State | E_defect − E_perfect (eV) | Far atoms' constant (V) | E_corr (eV) | E_f against the pure elements, at E_F = 0 (eV) |
|---|---|---|---|---|
| O vacancy at +2 | 4.055 | 0.077 | 1.049 | 0.51 |
| O vacancy at +1 | 7.166 | 0.058 | 0.243 | 2.27 |

At charge +2, with the atoms of charge +1, VASP ended with these iterations and levels, in eV.

```
       N       E                     dE             d eps       ncg     rms          rms(c)
...
DAV:   5    -0.576626180126E+03    0.41938E-02   -0.33409E-02   584   0.566E-01    0.738E-01
DAV:   6    -0.576621847050E+03    0.43331E-02   -0.17081E-02   560   0.406E-01    0.311E-01
DAV:   7    -0.576618143645E+03    0.37034E-02   -0.34214E-03   592   0.261E-01    0.939E-02
DAV:   8    -0.576618027849E+03    0.11580E-03   -0.24010E-03   488   0.155E-01    0.125E-01
DAV:   9    -0.576617585800E+03    0.44205E-03   -0.29529E-04   344   0.719E-02    0.485E-02
DAV:  10    -0.576617514462E+03    0.71337E-04   -0.28655E-04   336   0.529E-02
   1 F= -.57661751E+03 E0= -.57661751E+03  d E =-.868852E-23

  free  energy   TOTEN  =      -576.61751446 eV
  energy  without entropy=     -576.61751446  energy(sigma->0) =     -576.61751446

 k-point     1 :       0.1470    0.1870   -0.3330
  band No.  band energies     occupation
    213       0.8834      2.00000
    214       0.9074      2.00000
    215       1.2637      2.00000
    216       1.3976      2.00000
    217       1.4142      2.00000
    218       1.4332      2.00000
    219       2.1236      0.00000
    220       3.8809      0.00000
    221       3.8964      0.00000
    222       4.1577      0.00000
    223       4.1772      0.00000
    224       4.3155      0.00000
```

This single point took 2 min of wall time on 16 CPU cores. Its potentials at the atoms were these, and are compared with those of the old charge's relaxed cell. Its atoms are O 1 to 29, Na 30 to 59, V 60 to 61, Sb 62 to 63 and Ta 64 to 65.

```
       1 -74.6401       2 -76.9992       3 -74.6134       4 -77.0036       5 -76.6858
       6 -76.4376       7 -76.3008       8 -74.3988       9 -76.3035      10 -74.4104
      11 -77.0137      12 -75.3213      13 -75.0646      14 -75.3144      15 -75.0575
      16 -76.7208      17 -75.6014      18 -76.7256      19 -76.9691      20 -75.9818
      21 -74.7240      22 -76.2271      23 -74.7165      24 -76.2336      25 -76.6850
      26 -74.9383      27 -75.5641      28 -74.9384      29 -75.5426      30 -51.0242
      31 -49.8263      32 -52.0854      33 -51.4973      34 -50.2722      35 -51.4841
      36 -52.0866      37 -50.7175      38 -50.5140      39 -50.8839      40 -50.5206
      41 -50.7179      42 -49.8210      43 -51.0208      44 -50.2418      45 -50.4875
      46 -50.5528      47 -50.5839      48 -51.2275      49 -49.8538      50 -51.2291
      51 -50.5731      52 -49.9609      53 -50.7190      54 -50.9231      55 -50.7254
      56 -49.9581      57 -50.5595      58 -50.4894      59 -50.6196      60 -57.5228
      61 -57.2489      62 -94.9644      63 -96.7495      64 -46.3775      65 -45.9835
```

Here p = −0.603, and C = 0.034 V with a scatter of 0.089 V, so the correction is 0.243 − 0.7579 × (0.397)² + 0.7579 × (1.397)² − (1.397)(0.034) − (+1)(0.058) = +1.497 eV. Charge +2 then relaxes by (−576.6175 + (1.497)) − (−577.3725 + (1.049)) = 1.20 eV.

At charge +1, with the atoms of charge +2, VASP ended with these iterations and levels, in eV.

```
       N       E                     dE             d eps       ncg     rms          rms(c)
...
DAV:  15    -0.573774037425E+03   -0.17443E-01   -0.20033E-01  1144   0.114E+00    0.225E+00
DAV:  16    -0.573761582659E+03    0.12455E-01   -0.22544E-01  1224   0.110E+00    0.739E-01
DAV:  17    -0.573764213861E+03   -0.26312E-02   -0.45382E-02  1040   0.483E-01    0.842E-01
DAV:  18    -0.573760149812E+03    0.40640E-02   -0.15371E-02  1096   0.362E-01    0.329E-01
DAV:  19    -0.573760125228E+03    0.24585E-04   -0.53808E-03  1040   0.192E-01    0.163E-01
DAV:  20    -0.573760150766E+03   -0.25538E-04   -0.94645E-04   920   0.972E-02
   1 F= -.57376015E+03 E0= -.57376015E+03  d E =-.160286E-11  mag=     1.0000

  free  energy   TOTEN  =      -573.76015077 eV
  energy  without entropy=     -573.76015077  energy(sigma->0) =     -573.76015077

 spin component 1
 k-point     1 :       0.1470    0.1870   -0.3330
  band No.  band energies     occupation
    214       0.9133      1.00000
    215       1.0374      1.00000
    216       1.1203      1.00000
    217       1.1365      1.00000
    218       1.1669      1.00000
    219       3.6409      1.00000
    220       3.8391      0.00000
    221       3.8564      0.00000
    222       3.8805      0.00000
    223       3.9320      0.00000
    224       4.3961      0.00000
    225       4.7094      0.00000
 spin component 2
 k-point     1 :       0.1470    0.1870   -0.3330
  band No.  band energies     occupation
    213       0.8734      1.00000
    214       0.9212      1.00000
    215       1.0768      1.00000
    216       1.1285      1.00000
    217       1.1470      1.00000
    218       1.1779      1.00000
    219       3.9098      0.00000
    220       3.9733      0.00000
    221       4.0088      0.00000
    222       4.0598      0.00000
    223       4.1851      0.00000
    224       4.4442      0.00000
```

This single point took 2 min of wall time on 16 CPU cores. Its potentials at the atoms were these, and are compared with those of the old charge's relaxed cell. Its atoms are O 1 to 29, Na 30 to 59, V 60 to 61, Sb 62 to 63 and Ta 64 to 65.

```
       1 -74.8800       2 -77.0136       3 -74.7275       4 -77.0203       5 -76.9714
       6 -76.4389       7 -75.2227       8 -74.7521       9 -75.2284      10 -74.7640
      11 -76.9857      12 -75.3821      13 -75.3717      14 -75.3821      15 -75.3658
      16 -76.9493      17 -75.6705      18 -76.9485      19 -76.9784      20 -76.4253
      21 -74.8440      22 -75.2565      23 -74.8431      24 -75.2472      25 -76.9629
      26 -75.2769      27 -75.3550      28 -75.2709      29 -75.3507      30 -51.0458
      31 -50.2713      32 -51.1711      33 -51.6053      34 -50.0768      35 -51.5937
      36 -51.1637      37 -50.4306      38 -50.6859      39 -51.1820      40 -50.7041
      41 -50.4405      42 -50.2692      43 -51.0654      44 -50.4441      45 -50.8131
      46 -50.5704      47 -50.9713      48 -51.3823      49 -49.7502      50 -51.3799
      51 -50.9529      52 -50.4501      53 -50.5021      54 -51.1456      55 -50.5148
      56 -50.4496      57 -50.5831      58 -50.8194      59 -50.4190      60 -57.4523
      61 -57.3487      62 -95.2461      63 -95.4633      64 -46.3825      65 -46.3767
```

Here p = −1.206, and C = −0.127 V with a scatter of 0.098 V, so the correction is 1.049 − 0.7579 × (0.794)² + 0.7579 × (−0.206)² − (−0.206)(−0.127) − (−1)(0.077) = +0.654 eV. Charge +1 then relaxes by (−573.7601 + (0.654)) − (−574.2621 + (0.243)) = 0.91 eV. At these atoms the electron is spread widely enough to count as a band's, so the defect's own relaxation energy may be larger than this.

The level is the difference of the two formation energies, 2.27 − (0.51) = 1.76 eV above the valence band. A carrier spread out at the other charge's atoms, so the marked energies may be only bounds, with no band shape.

| The carrier comes from or goes to the | Zero-phonon line (eV) | Absorption (eV) | Emission (eV) | Width at 300 K (eV) |
|---|---|---|---|---|
| conduction band | 3.56 − 1.76 = 1.79 | 1.79 + 1.20 = 3.00 ± 0.15 | 1.79 − 0.91 = 0.88 ± 0.18 or less |  |
| valence band | 1.76 | 1.76 + 0.91 = 2.68 ± 0.18 or more | 1.76 − 1.20 = 0.56 ± 0.15 |  |

### The O vacancy (+1/0)

Among the native defects, the two relaxed states gave these values.

| State | E_defect − E_perfect (eV) | Far atoms' constant (V) | E_corr (eV) | E_f against the pure elements, at E_F = 0 (eV) |
|---|---|---|---|---|
| O vacancy at +1 | 7.166 | 0.058 | 0.243 | 2.27 |
| O vacancy at 0 | 10.365 | 0.000 | 0.000 | 4.69 |

At charge +1, with the atoms of charge 0, VASP ended with these iterations and levels, in eV.

```
       N       E                     dE             d eps       ncg     rms          rms(c)
...
DAV:  13    -0.573724945707E+03    0.31798E-01   -0.22577E-01  1304   0.137E+00    0.108E+00
DAV:  14    -0.573736219234E+03   -0.11274E-01   -0.97699E-02  1296   0.108E+00    0.140E+00
DAV:  15    -0.573722214827E+03    0.14004E-01   -0.53746E-02  1184   0.650E-01    0.279E-01
DAV:  16    -0.573722577120E+03   -0.36229E-03   -0.61080E-03  1112   0.249E-01    0.330E-01
DAV:  17    -0.573722037598E+03    0.53952E-03   -0.32603E-03  1112   0.205E-01    0.722E-02
DAV:  18    -0.573721914786E+03    0.12281E-03   -0.68651E-04   824   0.117E-01
   1 F= -.57372191E+03 E0= -.57372191E+03  d E =-.460223E-30  mag=     1.0000

  free  energy   TOTEN  =      -573.72191479 eV
  energy  without entropy=     -573.72191479  energy(sigma->0) =     -573.72191479

 spin component 1
 k-point     1 :       0.1470    0.1870   -0.3330
  band No.  band energies     occupation
    214       0.8929      1.00000
    215       1.1275      1.00000
    216       1.2492      1.00000
    217       1.2784      1.00000
    218       1.2988      1.00000
    219       1.4798      1.00000
    220       3.8241      0.00000
    221       3.8416      0.00000
    222       3.9707      0.00000
    223       3.9867      0.00000
    224       4.2589      0.00000
    225       4.4987      0.00000
 spin component 2
 k-point     1 :       0.1470    0.1870   -0.3330
  band No.  band energies     occupation
    213       0.7706      1.00000
    214       0.8986      1.00000
    215       1.1321      1.00000
    216       1.2547      1.00000
    217       1.2859      1.00000
    218       1.3019      1.00000
    219       2.4879      0.00000
    220       3.8262      0.00000
    221       3.8449      0.00000
    222       3.9743      0.00000
    223       3.9878      0.00000
    224       4.3180      0.00000
```

This single point took 2 min of wall time on 16 CPU cores. Its potentials at the atoms were these, and are compared with those of the old charge's relaxed cell. Its atoms are O 1 to 29, Na 30 to 59, V 60 to 61, Sb 62 to 63 and Ta 64 to 65.

```
       1 -74.7273       2 -77.0488       3 -74.7311       4 -77.0512       5 -76.9090
       6 -76.4696       7 -75.3896       8 -74.5645       9 -75.3888      10 -74.5758
      11 -77.0681      12 -75.3373      13 -75.2171      14 -75.3232      15 -75.2146
      16 -76.9217      17 -75.0681      18 -76.9218      19 -77.0365      20 -76.1714
      21 -74.8280      22 -75.4073      23 -74.8216      24 -75.4117      25 -76.8928
      26 -75.0742      27 -75.5601      28 -75.0726      29 -75.5555      30 -50.9580
      31 -50.0535      32 -51.8565      33 -51.3994      34 -50.4117      35 -51.3889
      36 -51.8698      37 -50.5265      38 -50.3780      39 -51.0632      40 -50.3848
      41 -50.5413      42 -50.0492      43 -50.9513      44 -50.4204      45 -50.6623
      46 -50.3933      47 -50.7780      48 -51.4111      49 -49.7908      50 -51.4039
      51 -50.7652      52 -50.1760      53 -50.7641      54 -51.0828      55 -50.7661
      56 -50.1733      57 -50.4085      58 -50.6563      59 -50.5587      60 -57.5742
      61 -57.4458      62 -95.1257      63 -95.9637      64 -46.4066      65 -46.1347
```

Here p = 0.000, and C = 0.042 V with a scatter of 0.071 V, so the correction is 0.000 − 0.7579 × (0.000)² + 0.7579 × (1.000)² − (1.000)(0.042) − (+1)(0.000) = +0.716 eV. Charge +1 then relaxes by (−573.7219 + (0.716)) − (−574.2621 + (0.243)) = 1.01 eV.

At charge 0, with the atoms of charge +1, VASP ended with these iterations and levels, in eV.

```
       N       E                     dE             d eps       ncg     rms          rms(c)
...
DAV:   5    -0.570698481078E+03    0.48936E-02   -0.22465E-01   592   0.116E+00    0.162E+00
DAV:   6    -0.570683817936E+03    0.14663E-01   -0.19836E-01   600   0.903E-01    0.611E-01
DAV:   7    -0.570679620203E+03    0.41977E-02   -0.16958E-02   552   0.346E-01    0.310E-01
DAV:   8    -0.570678259063E+03    0.13611E-02   -0.35125E-03   536   0.174E-01    0.353E-01
DAV:   9    -0.570676746029E+03    0.15130E-02   -0.44038E-03   464   0.146E-01    0.848E-02
DAV:  10    -0.570676618692E+03    0.12734E-03   -0.42088E-04   352   0.615E-02
   1 F= -.57067662E+03 E0= -.57067662E+03  d E =-.204046E-16

  free  energy   TOTEN  =      -570.67661869 eV
  energy  without entropy=     -570.67661869  energy(sigma->0) =     -570.67661869

 k-point     1 :       0.1470    0.1870   -0.3330
  band No.  band energies     occupation
    214       0.8798      2.00000
    215       0.9985      2.00000
    216       1.0175      2.00000
    217       1.0554      2.00000
    218       1.2963      2.00000
    219       3.5383      2.00000
    220       3.7951      0.00000
    221       3.8291      0.00000
    222       3.8619      0.00000
    223       3.8742      0.00000
    224       4.2921      0.00000
    225       4.6630      0.00000
```

This single point took 1 min of wall time on 16 CPU cores. Its potentials at the atoms were these, and are compared with those of the old charge's relaxed cell. Its atoms are O 1 to 29, Na 30 to 59, V 60 to 61, Sb 62 to 63 and Ta 64 to 65.

```
       1 -74.9571       2 -77.0679       3 -74.8802       4 -77.0745       5 -77.1115
       6 -76.4501       7 -74.6714       8 -74.8896       9 -74.6741      10 -74.9050
      11 -77.0384      12 -75.3777      13 -75.5108      14 -75.3710      15 -75.5014
      16 -77.1027      17 -75.0376      18 -77.1058      19 -77.0373      20 -76.5863
      21 -74.9675      22 -74.7368      23 -74.9641      24 -74.6895      25 -77.1276
      26 -75.4133      27 -75.3743      28 -75.4037      29 -75.3708      30 -50.9958
      31 -50.4571      32 -51.0865      33 -51.4812      34 -50.1587      35 -51.4774
      36 -51.0938      37 -50.2922      38 -50.4565      39 -51.3009      40 -50.4769
      41 -50.3009      42 -50.4554      43 -51.0131      44 -50.6021      45 -50.9510
      46 -50.3475      47 -51.1393      48 -51.5278      49 -49.6879      50 -51.5242
      51 -51.1312      52 -50.6208      53 -50.5354      54 -51.3173      55 -50.5429
      56 -50.6236      57 -50.3640      58 -50.9645      59 -50.4086      60 -57.5166
      61 -57.5104      62 -95.4004      63 -94.8201      64 -46.3898      65 -46.5074
```

Here p = −0.603, and C = −0.130 V with a scatter of 0.090 V, so the correction is 0.243 − 0.7579 × (0.397)² + 0.7579 × (−0.603)² − (−0.603)(−0.130) − (−1)(0.058) = +0.378 eV. Charge 0 then relaxes by (−570.6766 + (0.378)) − (−571.0629 + (0.000)) = 0.76 eV.

The level is the difference of the two formation energies, 4.69 − (2.27) = 2.41 eV above the valence band. Between the two relaxed structures the atoms move by ΔQ = √(Σ m Δr²) = 2.25 amu^½ Å, and the furthest by 0.14 Å. ΔQ counts only the supercell's atoms, so the frequency takes the relaxation energies E′ before any correction, 0.540 eV at charge +1 and 0.386 eV at 0. Taking that one coordinate as harmonic, ħω = ħ√(2E′)/ΔQ is then 29.9 and 25.3 meV. The Huang–Rhys factors, the corrected energies over those, are 33.9 and 30.2. An emission band's width is √(8 ln 2) S_g ħω_g √(coth(ħω_e/2kT)/S_e), where g is the state that it ends in and e the one that it starts from.

| The carrier comes from or goes to the | Zero-phonon line (eV) | Absorption (eV) | Emission (eV) | Width at 300 K (eV) |
|---|---|---|---|---|
| conduction band | 3.56 − 2.41 = 1.14 | 1.14 + 1.01 = 2.15 ± 0.08 | 1.14 − 0.76 = 0.38 ± 0.10 | 0.43 |
| valence band | 2.41 | 2.41 + 0.76 = 3.18 ± 0.10 | 2.41 − 1.01 = 1.40 ± 0.08 | 0.64 |

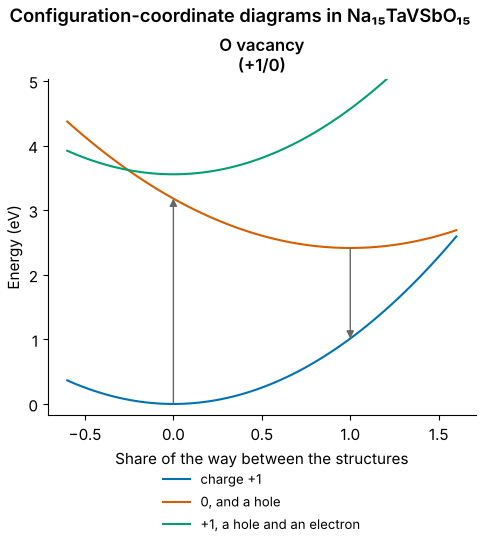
For one transition that has a band shape, each charge state's energy along the straight line between the two relaxed structures, drawn as a parabola through its two calculated points. The arrow up is absorption of an electron from the valence band into the defect, and any arrow down is emission as a hole is caught. The green curve is the blue one raised by the gap.

### Limits

Only two points fix each parabola, so a large change of structure is described roughly. No transition's strength was calculated, nor the rate at which it would pass without light, so these are where bands would lie and not how bright they would be. An absorption above the gap would be hidden by the crystal's own. The error bars leave out the cell's size and the functional. The O interstitial (0/−1) is left out, as one of the two states has partly filled orbitals.
